# Simulated properties of Rb3Li2Tl2Ag2Sb9O27, polymorph F1 (part 4 of 4)

The nominal charges in Rb3Li2Tl2Ag2Sb9O27 are Rb +1, Li +1, Tl +1, Ag +1, Sb +5 and O -2. A structure search gave the polymorphs and their orderings their names. “The learned potential” is the interatomic potential of that search. PET-MAD and PET-OMat are open learned potentials, and are named wherever they're used. These logs supplement a report on the compound, whose other calculations supply the inputs that aren't derived here.

F1-1, one ordering of polymorph F1, as relaxed in r²SCAN+rVV10 with no U, in fractional coordinates:
P1; a 8.043, b 8.228, c 10.565, α 72.9, β 85.2, γ 73.6
Rb 0.494 0.606 0.494
Rb 0.296 0.203 0.713
Rb 0.749 0.471 0.236
Li 0.689 0.994 0.562
Li 0.333 0.175 0.393
Tl 0.013 0.343 0.969
Tl 0.767 0.953 0.252
Ag 0.979 0.844 0.039
Ag 0.191 0.750 0.821
Sb 0.451 0.875 0.034
Sb 0.686 0.751 0.823
Sb 0.917 0.630 0.604
Sb 0.123 0.531 0.374
Sb 0.343 0.430 0.144
Sb 0.574 0.311 0.930
Sb 0.805 0.191 0.716
Sb 0.017 0.080 0.487
Sb 0.220 0.982 0.251
O 0.196 0.987 0.062
O 0.468 0.863 0.225
O 0.465 0.117 0.959
O 0.432 0.848 0.853
O 0.708 0.777 0.004
O 0.689 0.000 0.735
O 0.665 0.740 0.637
O 0.943 0.663 0.782
O 0.910 0.884 0.512
O 0.873 0.611 0.424
O 0.163 0.550 0.554
O 0.131 0.775 0.298
O 0.092 0.540 0.182
O 0.371 0.411 0.340
O 0.420 0.639 0.107
O 0.329 0.459 0.950
O 0.586 0.285 0.123
O 0.685 0.505 0.906
O 0.572 0.350 0.736
O 0.815 0.146 0.913
O 0.920 0.382 0.696
O 0.778 0.224 0.519
O 0.038 0.033 0.684
O 0.117 0.282 0.456
O 0.984 0.124 0.291
O 0.258 0.953 0.447
O 0.292 0.200 0.214
Rb has 8 or 9 O at 2.76–3.36 Å (uncounted ones from 3.43); Li has 4 O at 1.85–2.12 Å; Tl has 6 O at 2.64–2.94 Å; Ag has 4 O at 2.37–2.49 Å; Sb has 6 O at 1.92–2.05 Å.
By those neighbours, the Rb polyhedra share edges and faces with one another and form isolated groups; no two Li share an anion; no two Tl share an anion; no two Ag share an anion; the Sb polyhedra share corners and edges with one another and form sheets. All the bonds between cations and anions together form a three-dimensional network.

A calculation below may use another cell or other axes, or relax the structure again.

## Optical transitions of the defects in polymorph F1 of Rb₃Li₂Tl₂Ag₂Sb₉O₂₇

Light moves an electron faster than the atoms can follow. So a defect absorbs at its level's distance from a band plus the energy by which its new charge then relaxes, and emits at that distance less the relaxation of its old one. Each of those relaxation energies needs one charge calculated with the atoms where the other charge had left them.

The supercell of 90 atoms, the settings of VASP's r²SCAN+rVV10, the formation energy and the crystal's chemical potentials are those of the native point defects. There the perfect cell's energy was −1295.5988 eV, and HSE06's band edges gave E_v = 2.689 eV and a gap of 2.68 eV.

In such a cell the atoms screen the old charge q′, and only the electrons screen the new one, q. A unit charge's images cost 0.4730 eV with the electronic permittivity (as DFT gave it for the dielectric response, with principal values of 3.66, 4.01 and 4.09) and 0.1584 eV with the static one, so the relaxed atoms hold a charge p = −q′(1 − 0.1584/0.4730). After Gake, Kumagai, Freysoldt and Oba, the correction is then the old charge's own, less 0.4730(q′ + p)², plus 0.4730(q + p)², less (q + p)C + (q − q′)C′. C is the constant by which the sudden change of potential at the far atoms differs from a point charge's, and C′ is the old charge's such constant, from its table. That point charge is put on the atom with the largest share of the orbital, if that is over a quarter, and otherwise on the defect. A transition's error bar has those two constants' scatter and the two states' change with k. Levels in the gap were taken with common defects first. The list needn't be complete, and some of its defects may be rare.

### The O interstitial (−1/−2)

Among the native defects, the two relaxed states gave these values.

| State | E_defect − E_perfect (eV) | Far atoms' constant (V) | E_corr (eV) | E_f against the pure elements, at E_F = 0 (eV) |
|---|---|---|---|---|
| O interstitial at −1 | −1.403 | −0.023 | 0.135 | 1.72 |
| O interstitial at −2 | 3.139 | −0.028 | 0.577 | 4.01 |

At charge −1, with the atoms of charge −2, VASP ended with these iterations and levels, in eV.

```
       N       E                     dE             d eps       ncg     rms          rms(c)
...
DAV:  11    -0.129676212586E+04   -0.60845E-01   -0.45820E-01  1240   0.169E+00    0.112E+00
DAV:  12    -0.129676810372E+04   -0.59779E-02   -0.10320E-01  1368   0.722E-01    0.610E-01
DAV:  13    -0.129677204364E+04   -0.39399E-02   -0.14051E-02  1352   0.349E-01    0.367E-01
DAV:  14    -0.129677456861E+04   -0.25250E-02   -0.66679E-03  1392   0.224E-01    0.157E-01
DAV:  15    -0.129677458480E+04   -0.16189E-04   -0.23994E-03  1344   0.138E-01    0.713E-02
DAV:  16    -0.129677463272E+04   -0.47913E-04   -0.61958E-04   872   0.585E-02
   1 F= -.12967746E+04 E0= -.12967746E+04  d E =-.393136E-20  mag=     1.0000

  free  energy   TOTEN  =     -1296.77463272 eV
  energy  without entropy=    -1296.77463272  energy(sigma->0) =    -1296.77463272

 spin component 1
 k-point     1 :       0.2300   -0.2300    0.3330
  band No.  band energies     occupation
    277       3.1323      1.00000
    278       3.2267      1.00000
    279       3.2649      1.00000
    280       3.3356      1.00000
    281       3.4770      1.00000
    282       3.5746      1.00000
    283       5.6799      0.00000
    284       5.8290      0.00000
    285       6.0570      0.00000
    286       6.6549      0.00000
    287       6.8338      0.00000
    288       7.0504      0.00000
 spin component 2
 k-point     1 :       0.2300   -0.2300    0.3330
  band No.  band energies     occupation
    276       3.1469      1.00000
    277       3.2206      1.00000
    278       3.2873      1.00000
    279       3.3314      1.00000
    280       3.4780      1.00000
    281       3.5869      1.00000
    282       4.0222      0.00000
    283       5.6987      0.00000
    284       5.8522      0.00000
    285       6.0649      0.00000
    286       6.6624      0.00000
    287       6.8382      0.00000
```

This single point took 2 min of wall time on 16 CPU cores. Its potentials at the atoms were these, and are compared with those of the old charge's relaxed cell. Its atoms are Li 1 to 4, O 5 to 59, Rb 60 to 65, Ag 66 to 69, Sb 70 to 87 and Tl 88 to 91.

```
       1 -24.4598       2 -25.7626       3 -26.0540       4 -24.7628       5 -74.6883
       6 -74.7053       7 -73.8072       8 -74.6185       9 -74.8070      10 -74.1295
      11 -74.4779      12 -74.6825      13 -74.1673      14 -74.6797      15 -74.3719
      16 -74.1794      17 -74.6262      18 -74.4615      19 -73.8551      20 -74.5843
      21 -74.2828      22 -74.0306      23 -74.2902      24 -74.4731      25 -74.1568
      26 -74.5570      27 -74.7123      28 -74.2036      29 -74.4131      30 -74.4987
      31 -74.0860      32 -74.7784      33 -74.4182      34 -74.1226      35 -74.5583
      36 -74.5801      37 -74.0758      38 -74.5294      39 -74.7131      40 -74.2854
      41 -74.4684      42 -74.3551      43 -74.2082      44 -74.8729      45 -74.4881
      46 -73.9167      47 -74.7277      48 -74.6625      49 -74.1122      50 -74.4529
      51 -74.8912      52 -74.1503      53 -74.5220      54 -74.6208      55 -74.1907
      56 -74.6403      57 -74.5152      58 -74.0916      59 -72.8842      60 -11.8699
      61 -11.7450      62 -12.1019      63 -11.8610      64 -11.7695      65 -12.0728
      66 -78.8248      67 -77.9699      68 -78.1380      69 -77.9676      70 -94.6676
      71 -94.6370      72 -94.6702      73 -94.6700      74 -94.5607      75 -94.4949
      76 -94.6107      77 -94.7137      78 -94.7387      79 -94.5605      80 -94.6167
      81 -94.6666      82 -94.7350      83 -94.7439      84 -94.7239      85 -94.6972
      86 -94.6234      87 -94.6926      88 -90.0322      89 -90.4310      90 -89.6252
      91 -89.9768
```

Here p = 1.330, and C = 0.064 V with a scatter of 0.080 V, so the correction is 0.577 − 0.4730 × (−0.670)² + 0.4730 × (0.330)² − (0.330)(0.064) − (+1)(−0.028) = +0.423 eV. Charge −1 then relaxes by (−1296.7746 + (0.423)) − (−1297.0023 + (0.135)) = 0.52 eV.

At charge −2, with the atoms of charge −1, VASP ended with these iterations and levels, in eV.

```
       N       E                     dE             d eps       ncg     rms          rms(c)
...
DAV:   2    -0.129226579708E+04    0.23887E+00   -0.18414E+00   624   0.360E+00    0.220E+00
DAV:   3    -0.129223489314E+04    0.30904E-01   -0.31311E-01   632   0.111E+00    0.114E+00
DAV:   4    -0.129223710044E+04   -0.22073E-02   -0.46180E-02   720   0.606E-01    0.540E-01
DAV:   5    -0.129223690908E+04    0.19136E-03   -0.80177E-03   688   0.249E-01    0.267E-01
DAV:   6    -0.129223701933E+04   -0.11025E-03   -0.35513E-03   624   0.159E-01    0.103E-01
DAV:   7    -0.129223697406E+04    0.45268E-04   -0.59033E-04   392   0.744E-02
   1 F= -.12922370E+04 E0= -.12922370E+04  d E =-.391404E-24

  free  energy   TOTEN  =     -1292.23697406 eV
  energy  without entropy=    -1292.23697406  energy(sigma->0) =    -1292.23697406

 k-point     1 :       0.2300   -0.2300    0.3330
  band No.  band energies     occupation
    277       3.2438      2.00000
    278       3.6021      2.00000
    279       3.6722      2.00000
    280       4.1189      2.00000
    281       4.4784      2.00000
    282       4.9155      2.00000
    283       5.5487      0.00000
    284       5.9464      0.00000
    285       6.0479      0.00000
    286       6.4740      0.00000
    287       6.6280      0.00000
    288       7.0225      0.00000
```

This single point took 2 min of wall time on 16 CPU cores. Its potentials at the atoms were these, and are compared with those of the old charge's relaxed cell. Its atoms are Li 1 to 4, O 5 to 59, Rb 60 to 65, Ag 66 to 69, Sb 70 to 87 and Tl 88 to 91.

```
       1 -23.8548       2 -26.0740       3 -26.4351       4 -24.1251       5 -74.7115
       6 -74.3533       7 -74.0763       8 -74.6018       9 -74.4491      10 -73.9763
      11 -74.3843      12 -74.6199      13 -73.9579      14 -74.3147      15 -74.6781
      16 -74.3440      17 -74.9025      18 -74.7428      19 -73.9910      20 -74.8558
      21 -74.5489      22 -74.1599      23 -74.6087      24 -74.7752      25 -74.2758
      26 -74.8192      27 -74.6748      28 -74.4053      29 -74.5485      30 -74.4811
      31 -74.2439      32 -74.5649      33 -74.5308      34 -73.8674      35 -74.7253
      36 -74.7996      37 -74.4322      38 -74.8230      39 -74.9866      40 -74.5852
      41 -74.7741      42 -74.3078      43 -73.8612      44 -74.4175      45 -74.2177
      46 -73.8401      47 -74.5992      48 -74.2393      49 -74.1993      50 -74.3864
      51 -74.5293      52 -74.3013      53 -74.4079      54 -74.8686      55 -74.1560
      56 -74.3251      57 -74.6136      58 -73.8719      59 -71.2250      60 -11.9896
      61 -12.0798      62 -12.0524      63 -12.0587      64 -11.7922      65 -12.1196
      66 -77.3993      67 -78.2203      68 -78.4593      69 -77.8025      70 -94.5358
      71 -94.5442      72 -94.5817      73 -94.9597      74 -94.8217      75 -94.7749
      76 -94.9029      77 -94.6574      78 -94.6668      79 -94.6603      80 -94.8659
      81 -94.9681      82 -94.4914      83 -94.4620      84 -94.5263      85 -94.5902
      86 -94.8032      87 -94.6301      88 -90.0599      89 -88.6884      90 -89.7434
      91 -90.3664
```

Here p = 0.665, and C = −0.091 V with a scatter of 0.130 V, so the correction is 0.135 − 0.4730 × (−0.335)² + 0.4730 × (−1.335)² − (−1.335)(−0.091) − (−1)(−0.023) = +0.779 eV. Charge −2 then relaxes by (−1292.2370 + (0.779)) − (−1292.4595 + (0.577)) = 0.43 eV.

The level is the difference of the two formation energies, 4.01 − (1.72) = 2.29 eV above the valence band. Between the two relaxed structures the atoms move by ΔQ = √(Σ m Δr²) = 3.69 amu^½ Å, and the furthest by 0.30 Å. ΔQ counts only the supercell's atoms, so the frequency takes the relaxation energies E′ before any correction, 0.228 eV at charge −1 and 0.223 eV at −2. Taking that one coordinate as harmonic, ħω = ħ√(2E′)/ΔQ is then 11.8 and 11.7 meV. The Huang–Rhys factors, the corrected energies over those, are 43.7 and 36.4. An emission band's width is √(8 ln 2) S_g ħω_g √(coth(ħω_e/2kT)/S_e), where g is the state that it ends in and e the one that it starts from.

| The carrier comes from or goes to the | Zero-phonon line (eV) | Absorption (eV) | Emission (eV) | Width at 300 K (eV) |
|---|---|---|---|---|
| conduction band | 2.68 − 2.29 = 0.38 | 0.38 + 0.52 = 0.90 ± 0.08 | 0.38 − 0.43 = −0.04 ± 0.18 (so no light) |  |
| valence band | 2.29 | 2.29 + 0.43 = 2.72 ± 0.18 | 2.29 − 0.52 = 1.78 ± 0.08 | 0.43 |

### The O interstitial (0/−1)

Among the native defects, the two relaxed states gave these values.

| State | E_defect − E_perfect (eV) | Far atoms' constant (V) | E_corr (eV) | E_f against the pure elements, at E_F = 0 (eV) |
|---|---|---|---|---|
| O interstitial at 0 | −5.321 | 0.000 | 0.000 | 0.35 |
| O interstitial at −1 | −1.403 | −0.023 | 0.135 | 1.72 |

At charge 0, with the atoms of charge −1, VASP ended with these iterations and levels, in eV.

```
       N       E                     dE             d eps       ncg     rms          rms(c)
...
DAV:   9    -0.130053734526E+04    0.21730E-01   -0.17899E-01   624   0.625E-01    0.821E-01
DAV:  10    -0.130054164234E+04   -0.42971E-02   -0.85675E-02   624   0.639E-01    0.511E-01
DAV:  11    -0.130054121203E+04    0.43031E-03   -0.12331E-02   752   0.368E-01    0.402E-01
DAV:  12    -0.130054100297E+04    0.20905E-03   -0.20102E-03   608   0.137E-01    0.364E-01
DAV:  13    -0.130054027377E+04    0.72920E-03   -0.24467E-03   520   0.123E-01    0.265E-01
DAV:  14    -0.130054011031E+04    0.16346E-03   -0.28651E-04   320   0.454E-02
   1 F= -.13005401E+04 E0= -.13005399E+04  d E =-.371682E-03

  free  energy   TOTEN  =     -1300.54011031 eV
  energy  without entropy=    -1300.53973863  energy(sigma->0) =    -1300.53992447

 k-point     1 :       0.2300   -0.2300    0.3330
  band No.  band energies     occupation
    276       3.0234      2.00000
    277       3.0946      2.00000
    278       3.1980      2.00000
    279       3.2417      2.00000
    280       3.3431      2.00000
    281       3.4226      1.99584
    282       3.5036      0.00416
    283       5.6749      0.00000
    284       5.8226      0.00000
    285       6.0572      0.00000
    286       6.6529      0.00000
    287       6.8024      0.00000
```

This single point took 3 min of wall time on 16 CPU cores. Its potentials at the atoms were these, and are compared with those of the old charge's relaxed cell. Its atoms are Li 1 to 4, O 5 to 59, Rb 60 to 65, Ag 66 to 69, Sb 70 to 87 and Tl 88 to 91.

```
       1 -24.4330       2 -25.7707       3 -25.9837       4 -24.7168       5 -74.7721
       6 -74.8052       7 -73.8188       8 -74.6786       9 -74.8776      10 -74.0975
      11 -74.4508      12 -74.7585      13 -74.1923      14 -74.7895      15 -74.3334
      16 -74.1224      17 -74.6294      18 -74.4357      19 -73.8733      20 -74.6673
      21 -74.3067      22 -74.0992      23 -74.3029      24 -74.5148      25 -74.2065
      26 -74.5137      27 -74.7342      28 -74.2268      29 -74.3750      30 -74.4295
      31 -74.0750      32 -74.7611      33 -74.4444      34 -74.0526      35 -74.5979
      36 -74.5698      37 -74.0624      38 -74.5061      39 -74.7264      40 -74.2266
      41 -74.4460      42 -74.4325      43 -74.4909      44 -74.7946      45 -74.4902
      46 -73.9345      47 -74.8509      48 -74.8191      49 -74.1088      50 -74.4265
      51 -74.8932      52 -74.1309      53 -74.4654      54 -74.6434      55 -74.1554
      56 -74.8257      57 -74.6163      58 -74.0704      59 -73.2038      60 -11.7747
      61 -11.6517      62 -11.9390      63 -11.8334      64 -11.7231      65 -11.9738
      66 -79.2152      67 -78.1637      68 -78.1951      69 -78.2934      70 -94.6529
      71 -94.6491      72 -94.6894      73 -94.6328      74 -94.5617      75 -94.5102
      76 -94.6002      77 -94.7200      78 -94.6988      79 -94.5561      80 -94.6015
      81 -94.6259      82 -94.7359      83 -94.7381      84 -94.6933      85 -94.6510
      86 -94.5758      87 -94.7366      88 -89.9126      89 -91.0607      90 -89.7213
      91 -89.9900
```

Here p = 0.665, and C = 0.110 V with a scatter of 0.082 V, so the correction is 0.135 − 0.4730 × (−0.335)² + 0.4730 × (0.665)² − (0.665)(0.110) − (+1)(−0.023) = +0.241 eV. Charge 0 then relaxes by (−1300.5399 + (0.241)) − (−1300.9199 + (0.000)) = 0.62 eV. At these atoms the hole is spread widely enough to count as a band's, so the defect's own relaxation energy may be larger than this.

At charge −1, with the atoms of charge 0, VASP ended with these iterations and levels, in eV.

```
       N       E                     dE             d eps       ncg     rms          rms(c)
...
DAV:  11    -0.129620148012E+04   -0.45355E-01   -0.58291E-01  1328   0.172E+00    0.101E+00
DAV:  12    -0.129620300193E+04   -0.15218E-02   -0.12373E-01  1336   0.730E-01    0.486E-01
DAV:  13    -0.129620420077E+04   -0.11988E-02   -0.14610E-02  1264   0.359E-01    0.262E-01
DAV:  14    -0.129620461387E+04   -0.41310E-03   -0.58523E-03  1392   0.257E-01    0.106E-01
DAV:  15    -0.129620465586E+04   -0.41985E-04   -0.26571E-03  1320   0.152E-01    0.753E-02
DAV:  16    -0.129620462206E+04    0.33804E-04   -0.57698E-04   752   0.669E-02
   1 F= -.12962046E+04 E0= -.12962046E+04  d E =-.470638E-15  mag=     1.0000

  free  energy   TOTEN  =     -1296.20462206 eV
  energy  without entropy=    -1296.20462206  energy(sigma->0) =    -1296.20462206

 spin component 1
 k-point     1 :       0.2300   -0.2300    0.3330
  band No.  band energies     occupation
    277       3.2939      1.00000
    278       3.5168      1.00000
    279       3.5813      1.00000
    280       3.6493      1.00000
    281       3.8512      1.00000
    282       4.9142      1.00000
    283       5.5851      0.00000
    284       5.9509      0.00000
    285       6.0889      0.00000
    286       6.5174      0.00000
    287       6.6156      0.00000
    288       7.0398      0.00000
 spin component 2
 k-point     1 :       0.2300   -0.2300    0.3330
  band No.  band energies     occupation
    276       3.1914      1.00000
    277       3.2991      1.00000
    278       3.5857      1.00000
    279       3.6632      1.00000
    280       3.7300      1.00000
    281       4.0111      1.00000
    282       5.4092      0.00000
    283       5.6339      0.00000
    284       5.9959      0.00000
    285       6.3109      0.00000
    286       6.5240      0.00000
    287       6.6280      0.00000
```

This single point took 2 min of wall time on 16 CPU cores. Its potentials at the atoms were these, and are compared with those of the old charge's relaxed cell. Its atoms are Li 1 to 4, O 5 to 59, Rb 60 to 65, Ag 66 to 69, Sb 70 to 87 and Tl 88 to 91.

```
       1 -24.3680       2 -26.0904       3 -26.3176       4 -24.5601       5 -74.6331
       6 -74.1709       7 -74.0263       8 -74.5805       9 -74.5271      10 -74.0065
      11 -74.4325      12 -74.6648      13 -74.2279      14 -74.4909      15 -74.5864
      16 -74.2265      17 -74.8565      18 -74.6776      19 -73.9150      20 -74.7990
      21 -74.4987      22 -74.1357      23 -74.5456      24 -74.7472      25 -74.2919
      26 -74.7400      27 -74.7329      28 -74.4318      29 -74.4892      30 -74.4571
      31 -74.2235      32 -74.5777      33 -74.5313      34 -73.8241      35 -74.6774
      36 -74.7357      37 -74.3567      38 -74.7514      39 -74.9256      40 -74.5296
      41 -74.7282      42 -74.4448      43 -74.3872      44 -74.4345      45 -74.3584
      46 -73.8117      47 -74.5687      48 -74.0868      49 -74.1349      50 -74.3623
      51 -74.5918      52 -74.2901      53 -74.4717      54 -74.8348      55 -74.1942
      56 -74.5213      57 -74.6881      58 -73.8820      59 -72.0524      60 -11.8412
      61 -11.9296      62 -11.9503      63 -12.0045      64 -11.8856      65 -12.0203
      66 -77.7356      67 -78.1288      68 -78.3968      69 -77.7819      70 -94.4367
      71 -94.5689      72 -94.6749      73 -94.8809      74 -94.7516      75 -94.7162
      76 -94.8372      77 -94.7305      78 -94.5976      79 -94.6233      80 -94.7867
      81 -94.8889      82 -94.6083      83 -94.4525      84 -94.4483      85 -94.6176
      86 -94.7422      87 -94.7096      88 -89.9285      89 -89.4415      90 -89.7220
      91 -90.3268
```

Here p = 0.000, and C = −0.065 V with a scatter of 0.030 V, so the correction is 0.000 − 0.4730 × (0.000)² + 0.4730 × (−1.000)² − (−1.000)(−0.065) − (−1)(0.000) = +0.408 eV. Charge −1 then relaxes by (−1296.2046 + (0.408)) − (−1297.0023 + (0.135)) = 1.07 eV.

The level is the difference of the two formation energies, 1.72 − (0.35) = 1.36 eV above the valence band. A carrier spread out at the other charge's atoms, so the marked energies may be only bounds, with no band shape.

| The carrier comes from or goes to the | Zero-phonon line (eV) | Absorption (eV) | Emission (eV) | Width at 300 K (eV) |
|---|---|---|---|---|
| conduction band | 2.68 − 1.36 = 1.32 | 1.32 + 0.62 = 1.94 ± 0.08 or more | 1.32 − 1.07 = 0.25 ± 0.04 |  |
| valence band | 1.36 | 1.36 + 1.07 = 2.43 ± 0.04 | 1.36 − 0.62 = 0.74 ± 0.08 or less |  |

### The O vacancy (+2/+1)

Among the native defects, the two relaxed states gave these values.

| State | E_defect − E_perfect (eV) | Far atoms' constant (V) | E_corr (eV) | E_f against the pure elements, at E_F = 0 (eV) |
|---|---|---|---|---|
| O vacancy at +2 | −0.222 | 0.091 | 0.451 | −0.07 |
| O vacancy at +1 | 4.474 | 0.060 | 0.098 | 1.59 |

At charge +2, with the atoms of charge +1, VASP ended with these iterations and levels, in eV.

```
       N       E                     dE             d eps       ncg     rms          rms(c)
...
DAV:  11    -0.129486717880E+04    0.41910E-01   -0.40477E-02   592   0.284E-01    0.320E+00
DAV:  12    -0.129487026301E+04   -0.30842E-02   -0.30662E-01   712   0.483E-01    0.294E-01
DAV:  13    -0.129488388247E+04   -0.13619E-01   -0.14526E-02   592   0.274E-01    0.157E-01
DAV:  14    -0.129488365439E+04    0.22809E-03   -0.34533E-03   560   0.136E-01    0.170E-01
DAV:  15    -0.129488352472E+04    0.12966E-03   -0.25775E-03   416   0.104E-01    0.645E-02
DAV:  16    -0.129488351207E+04    0.12650E-04   -0.79451E-04   368   0.587E-02
   1 F= -.12948835E+04 E0= -.12948835E+04  d E =-.792766E-04

  free  energy   TOTEN  =     -1294.88351207 eV
  energy  without entropy=    -1294.88343280  energy(sigma->0) =    -1294.88347243

 k-point     1 :       0.2300   -0.2300    0.3330
  band No.  band energies     occupation
    269       2.9684      2.00000
    270       3.0153      2.00000
    271       3.1156      2.00000
    272       3.1287      2.00000
    273       3.3423      2.00000
    274       3.5471      1.99923
    275       3.6422      0.00077
    276       5.4828      0.00000
    277       5.7521      0.00000
    278       6.0386      0.00000
    279       6.3929      0.00000
    280       6.6305      0.00000
```

This single point took 2 min of wall time on 16 CPU cores. Its potentials at the atoms were these, and are compared with those of the old charge's relaxed cell. Its atoms are Li 1 to 4, O 5 to 57, Rb 58 to 63, Ag 64 to 67, Sb 68 to 85 and Tl 86 to 89.

```
       1 -25.9878       2 -25.6952       3 -25.9395       4 -26.1938       5 -74.6348
       6 -74.4636       7 -74.4850       8 -74.5301       9 -74.5458      10 -74.1533
      11 -74.4406      12 -74.6974      13 -74.3254      14 -74.6158      15 -74.2659
      16 -74.1413      17 -74.5966      18 -74.3964      19 -73.6429      20 -74.5857
      21 -74.2419      22 -74.1773      23 -74.2482      24 -74.5120      25 -74.0680
      26 -74.5215      27 -74.6676      28 -74.1422      29 -74.5284      30 -74.5839
      31 -74.1249      32 -75.0983      33 -75.2249      34 -73.9948      35 -75.3131
      36 -75.0894      37 -74.1847      38 -74.5752      39 -74.7735      40 -74.2974
      41 -74.3769      42 -74.4562      43 -74.5537      44 -75.4903      45 -75.4907
      46 -75.6442      47 -75.2615      48 -74.3831      49 -74.4086      50 -74.6549
      51 -74.1703      52 -74.4911      53 -74.7219      54 -74.4605      55 -74.5342
      56 -74.6054      57 -74.5027      58 -11.5448      59 -11.6828      60 -11.7503
      61 -11.7767      62 -11.6464      63 -12.1265      64 -78.3646      65 -77.9949
      66 -78.1456      67 -78.1363      68 -94.4568      69 -94.4923      70 -94.5945
      71 -94.5449      72 -94.4857      73 -94.4316      74 -94.5592      75 -94.6249
      76 -94.6563      77 -95.0494      78 -94.8165      79 -94.5883      80 -94.9413
      81 -95.6700      82 -94.8059      83 -94.5853      84 -94.6742      85 -94.8609
      86 -89.7402      87 -90.3016      88 -89.8332      89 -90.0217
```

Here p = −0.665, and C = 0.068 V with a scatter of 0.059 V, so the correction is 0.098 − 0.4730 × (0.335)² + 0.4730 × (1.335)² − (1.335)(0.068) − (+1)(0.060) = +0.737 eV. Charge +2 then relaxes by (−1294.8835 + (0.737)) − (−1295.8206 + (0.451)) = 1.22 eV.

At charge +1, with the atoms of charge +2, VASP ended with these iterations and levels, in eV.

```
       N       E                     dE             d eps       ncg     rms          rms(c)
...
DAV:  10    -0.129047038273E+04   -0.24083E-01   -0.10923E+00  1232   0.250E+00    0.189E+00
DAV:  11    -0.129049087102E+04   -0.20488E-01   -0.23002E-01  1472   0.113E+00    0.783E-01
DAV:  12    -0.129049883088E+04   -0.79599E-02   -0.41671E-02  1224   0.506E-01    0.407E-01
DAV:  13    -0.129050091485E+04   -0.20840E-02   -0.86598E-03  1288   0.281E-01    0.203E-01
DAV:  14    -0.129050167052E+04   -0.75567E-03   -0.28864E-03  1200   0.147E-01    0.632E-02
DAV:  15    -0.129050172448E+04   -0.53950E-04   -0.52903E-04   704   0.675E-02
   1 F= -.12905017E+04 E0= -.12905017E+04  d E =-.113439E-12  mag=     1.0000

  free  energy   TOTEN  =     -1290.50172448 eV
  energy  without entropy=    -1290.50172448  energy(sigma->0) =    -1290.50172448

 spin component 1
 k-point     1 :       0.2300   -0.2300    0.3330
  band No.  band energies     occupation
    270       3.1184      1.00000
    271       3.1711      1.00000
    272       3.2203      1.00000
    273       3.5732      1.00000
    274       3.6429      1.00000
    275       5.3655      1.00000
    276       5.5914      0.00000
    277       5.8429      0.00000
    278       6.2867      0.00000
    279       6.5031      0.00000
    280       6.7160      0.00000
    281       6.8274      0.00000
 spin component 2
 k-point     1 :       0.2300   -0.2300    0.3330
  band No.  band energies     occupation
    269       3.0501      1.00000
    270       3.1380      1.00000
    271       3.1917      1.00000
    272       3.2412      1.00000
    273       3.5831      1.00000
    274       3.6604      1.00000
    275       5.5090      0.00000
    276       5.6382      0.00000
    277       5.8923      0.00000
    278       6.3872      0.00000
    279       6.5412      0.00000
    280       6.7433      0.00000
```

This single point took 3 min of wall time on 16 CPU cores. Its potentials at the atoms were these, and are compared with those of the old charge's relaxed cell. Its atoms are Li 1 to 4, O 5 to 57, Rb 58 to 63, Ag 64 to 67, Sb 68 to 85 and Tl 86 to 89.

```
       1 -26.0751       2 -25.9685       3 -26.1678       4 -26.4614       5 -74.7138
       6 -74.4386       7 -74.4946       8 -74.6195       9 -74.6261      10 -74.2813
      11 -74.5720      12 -74.7048      13 -74.4219      14 -74.5340      15 -74.4694
      16 -74.6023      17 -74.7258      18 -74.6129      19 -73.7445      20 -74.6541
      21 -74.3944      22 -74.4151      23 -74.4472      24 -74.6561      25 -74.2787
      26 -74.7370      27 -74.6810      28 -74.4449      29 -74.6396      30 -74.7139
      31 -74.1426      32 -74.6466      33 -74.8030      34 -73.9144      35 -74.8560
      36 -74.8219      37 -74.2586      38 -74.5604      39 -74.7302      40 -74.4831
      41 -74.5401      42 -74.4479      43 -74.3604      44 -74.7488      45 -74.7874
      46 -74.8655      47 -74.4205      48 -74.1513      49 -74.3438      50 -74.5522
      51 -74.2493      52 -74.5372      53 -74.8357      54 -74.4339      55 -74.4370
      56 -74.6009      57 -74.6726      58 -11.7938      59 -11.8776      60 -11.9159
      61 -11.7990      62 -11.8225      63 -11.8945      64 -77.9740      65 -77.8359
      66 -78.1676      67 -77.7281      68 -94.5687      69 -94.6399      70 -94.7097
      71 -94.7752      72 -94.6341      73 -94.5761      74 -94.7401      75 -94.6880
      76 -94.7503      77 -94.5961      78 -94.6258      79 -94.6955      80 -94.7152
      81 -94.5662      82 -94.4950      83 -94.6160      84 -94.8355      85 -94.6661
      86 -89.6676      87 -89.9839      88 -89.8692      89 -90.1962
```

Here p = −1.330, and C = −0.105 V with a scatter of 0.036 V, so the correction is 0.451 − 0.4730 × (0.670)² + 0.4730 × (−0.330)² − (−0.330)(−0.105) − (−1)(0.091) = +0.347 eV. Charge +1 then relaxes by (−1290.5017 + (0.347)) − (−1291.1246 + (0.098)) = 0.87 eV. At these atoms the electron is spread widely enough to count as a band's, so the defect's own relaxation energy may be larger than this.

The level is the difference of the two formation energies, 1.59 − (−0.07) = 1.65 eV above the valence band. A carrier spread out at the other charge's atoms, so the marked energies may be only bounds, with no band shape.

| The carrier comes from or goes to the | Zero-phonon line (eV) | Absorption (eV) | Emission (eV) | Width at 300 K (eV) |
|---|---|---|---|---|
| conduction band | 2.68 − 1.65 = 1.03 | 1.03 + 1.22 = 2.25 ± 0.11 | 1.03 − 0.87 = 0.15 ± 0.11 or less |  |
| valence band | 1.65 | 1.65 + 0.87 = 2.53 ± 0.11 or more | 1.65 − 1.22 = 0.43 ± 0.11 |  |

### The O vacancy (+1/0)

Among the native defects, the two relaxed states gave these values.

| State | E_defect − E_perfect (eV) | Far atoms' constant (V) | E_corr (eV) | E_f against the pure elements, at E_F = 0 (eV) |
|---|---|---|---|---|
| O vacancy at +1 | 4.474 | 0.060 | 0.098 | 1.59 |
| O vacancy at 0 | 8.919 | 0.000 | 0.000 | 3.24 |

At charge +1, with the atoms of charge 0, VASP ended with these iterations and levels, in eV.

```
       N       E                     dE             d eps       ncg     rms          rms(c)
...
DAV:  11    -0.129044681022E+04   -0.33320E-01   -0.42839E-01  1264   0.199E+00    0.120E+00
DAV:  12    -0.129045580318E+04   -0.89930E-02   -0.17276E-01  1232   0.110E+00    0.776E-01
DAV:  13    -0.129045498377E+04    0.81941E-03   -0.31117E-02  1456   0.530E-01    0.372E-01
DAV:  14    -0.129045715287E+04   -0.21691E-02   -0.13168E-02  1264   0.315E-01    0.215E-01
DAV:  15    -0.129045725071E+04   -0.97840E-04   -0.26577E-03  1232   0.159E-01    0.105E-01
DAV:  16    -0.129045729369E+04   -0.42979E-04   -0.14724E-03  1032   0.105E-01
   1 F= -.12904573E+04 E0= -.12904573E+04  d E =-.124695E-05  mag=     1.0000

  free  energy   TOTEN  =     -1290.45729369 eV
  energy  without entropy=    -1290.45729244  energy(sigma->0) =    -1290.45729306

 spin component 1
 k-point     1 :       0.2300   -0.2300    0.3330
  band No.  band energies     occupation
    270       2.9963      1.00000
    271       3.0332      1.00000
    272       3.0718      1.00000
    273       3.0985      1.00000
    274       3.3027      1.00000
    275       3.4478      1.00000
    276       5.1759      0.00000
    277       5.7237      0.00000
    278       5.9496      0.00000
    279       6.2218      0.00000
    280       6.5747      0.00000
    281       6.7140      0.00000
 spin component 2
 k-point     1 :       0.2300   -0.2300    0.3330
  band No.  band energies     occupation
    269       2.9642      1.00000
    270       3.0510      1.00000
    271       3.0604      1.00000
    272       3.1083      1.00000
    273       3.3456      1.00000
    274       3.5203      0.99999
    275       3.6410      0.00001
    276       5.2349      0.00000
    277       5.7481      0.00000
    278       5.9707      0.00000
    279       6.2662      0.00000
    280       6.6020      0.00000
```

This single point took 3 min of wall time on 16 CPU cores. Its potentials at the atoms were these, and are compared with those of the old charge's relaxed cell. Its atoms are Li 1 to 4, O 5 to 57, Rb 58 to 63, Ag 64 to 67, Sb 68 to 85 and Tl 86 to 89.

```
       1 -26.0095       2 -25.7577       3 -25.9726       4 -25.8198       5 -74.6536
       6 -74.4893       7 -74.2792       8 -74.5820       9 -74.5511      10 -74.0997
      11 -74.4677      12 -74.7093      13 -74.2490      14 -74.4863      15 -74.3590
      16 -74.0075      17 -74.7081      18 -74.4815      19 -73.7721      20 -74.6389
      21 -74.3045      22 -74.0392      23 -74.2965      24 -74.5464      25 -74.0112
      26 -74.5151      27 -74.7503      28 -74.1150      29 -74.5603      30 -74.5784
      31 -74.2164      32 -75.2037      33 -75.2726      34 -73.9608      35 -75.3627
      36 -75.1413      37 -74.2115      38 -74.6402      39 -74.8363      40 -74.3198
      41 -74.4843      42 -74.3529      43 -74.3879      44 -74.8639      45 -74.7945
      46 -75.0330      47 -74.7377      48 -74.3173      49 -74.3699      50 -74.6339
      51 -74.1832      52 -74.5449      53 -74.6936      54 -74.3054      55 -74.5614
      56 -74.6538      57 -74.0035      58 -11.6953      59 -11.7853      60 -11.7942
      61 -11.8041      62 -11.6454      63 -12.2645      64 -78.3870      65 -78.0655
      66 -78.2624      67 -78.1972      68 -94.4795      69 -94.5090      70 -94.5474
      71 -94.6333      72 -94.5755      73 -94.4946      74 -94.5824      75 -94.6687
      76 -94.6626      77 -95.1754      78 -94.8536      79 -94.6701      80 -94.6800
      81 -94.9053      82 -94.6234      83 -94.6014      84 -94.6758      85 -94.8874
      86 -89.8680      87 -90.2453      88 -89.8361      89 -90.1282
```

Here p = 0.000, and C = 0.080 V with a scatter of 0.083 V, so the correction is 0.000 − 0.4730 × (0.000)² + 0.4730 × (1.000)² − (1.000)(0.080) − (+1)(0.000) = +0.393 eV. Charge +1 then relaxes by (−1290.4573 + (0.393)) − (−1291.1246 + (0.098)) = 0.96 eV.

At charge 0, with the atoms of charge +1, VASP ended with these iterations and levels, in eV.

```
       N       E                     dE             d eps       ncg     rms          rms(c)
...
DAV:   2    -0.128609674325E+04    0.20590E+00   -0.13627E+00   608   0.295E+00    0.208E+00
DAV:   3    -0.128607235880E+04    0.24384E-01   -0.34439E-01   616   0.109E+00    0.104E+00
DAV:   4    -0.128607276106E+04   -0.40226E-03   -0.34251E-02   616   0.489E-01    0.509E-01
DAV:   5    -0.128607284741E+04   -0.86346E-04   -0.11272E-02   696   0.266E-01    0.241E-01
DAV:   6    -0.128607282404E+04    0.23371E-04   -0.21879E-03   656   0.134E-01    0.115E-01
DAV:   7    -0.128607294589E+04   -0.12185E-03   -0.94093E-04   520   0.770E-02
   1 F= -.12860729E+04 E0= -.12860729E+04  d E =-.249126E-31

  free  energy   TOTEN  =     -1286.07294589 eV
  energy  without entropy=    -1286.07294589  energy(sigma->0) =    -1286.07294589

 k-point     1 :       0.2300   -0.2300    0.3330
  band No.  band energies     occupation
    270       3.0749      2.00000
    271       3.2513      2.00000
    272       3.3255      2.00000
    273       3.4988      2.00000
    274       3.6976      2.00000
    275       5.0715      2.00000
    276       5.5012      0.00000
    277       5.8334      0.00000
    278       6.1005      0.00000
    279       6.4206      0.00000
    280       6.7114      0.00000
    281       6.7985      0.00000
```

This single point took 2 min of wall time on 16 CPU cores. Its potentials at the atoms were these, and are compared with those of the old charge's relaxed cell. Its atoms are Li 1 to 4, O 5 to 57, Rb 58 to 63, Ag 64 to 67, Sb 68 to 85 and Tl 86 to 89.

```
       1 -26.1547       2 -26.0554       3 -26.2846       4 -25.8553       5 -74.7451
       6 -74.4856       7 -74.5763       8 -74.6488       9 -74.5837      10 -74.2757
      11 -74.6207      12 -74.7355      13 -74.3568      14 -74.4120      15 -74.6403
      16 -74.4658      17 -74.8880      18 -74.7610      19 -73.9211      20 -74.7918
      21 -74.5071      22 -74.3861      23 -74.5470      24 -74.7202      25 -74.2449
      26 -74.7660      27 -74.7842      28 -74.4540      29 -74.6628      30 -74.7208
      31 -74.2837      32 -74.6984      33 -74.8169      34 -73.7335      35 -74.8745
      36 -74.8913      37 -74.3591      38 -74.7130      39 -74.8920      40 -74.6096
      41 -74.7002      42 -74.3243      43 -74.1236      44 -73.9530      45 -73.9920
      46 -73.9929      47 -73.7824      48 -74.0862      49 -74.2746      50 -74.5341
      51 -74.3551      52 -74.6074      53 -74.8789      54 -74.2335      55 -74.5231
      56 -74.7011      57 -74.0028      58 -11.9666      59 -12.0513      60 -11.8841
      61 -11.8293      62 -11.7752      63 -12.0282      64 -77.9786      65 -78.0139
      66 -78.3506      67 -77.7334      68 -94.5429      69 -94.6630      70 -94.6590
      71 -94.9295      72 -94.7949      73 -94.7013      74 -94.8261      75 -94.7873
      76 -94.7396      77 -94.6883      78 -94.7567      79 -94.8737      80 -94.3634
      81 -93.3875      82 -94.2213      83 -94.6606      84 -94.8530      85 -94.7357
      86 -89.8209      87 -89.9220      88 -89.8125      89 -90.3216
```

Here p = −0.665, and C = −0.078 V with a scatter of 0.050 V, so the correction is 0.098 − 0.4730 × (0.335)² + 0.4730 × (−0.665)² − (−0.665)(−0.078) − (−1)(0.060) = +0.262 eV. Charge 0 then relaxes by (−1286.0729 + (0.262)) − (−1286.6794 + (0.000)) = 0.87 eV.

The level is the difference of the two formation energies, 3.24 − (1.59) = 1.66 eV above the valence band. Between the two relaxed structures the atoms move by ΔQ = √(Σ m Δr²) = 4.54 amu^½ Å, and the furthest by 0.22 Å. ΔQ counts only the supercell's atoms, so the frequency takes the relaxation energies E′ before any correction, 0.667 eV at charge +1 and 0.606 eV at 0. Taking that one coordinate as harmonic, ħω = ħ√(2E′)/ΔQ is then 16.4 and 15.7 meV. The Huang–Rhys factors, the corrected energies over those, are 58.5 and 55.4. An emission band's width is √(8 ln 2) S_g ħω_g √(coth(ħω_e/2kT)/S_e), where g is the state that it ends in and e the one that it starts from.

| The carrier comes from or goes to the | Zero-phonon line (eV) | Absorption (eV) | Emission (eV) | Width at 300 K (eV) |
|---|---|---|---|---|
| conduction band | 2.68 − 1.66 = 1.02 | 1.02 + 0.96 = 1.98 ± 0.09 | 1.02 − 0.87 = 0.15 ± 0.09 | 0.48 |
| valence band | 1.66 | 1.66 + 0.87 = 2.53 ± 0.09 | 1.66 − 0.96 = 0.69 ± 0.09 | 0.56 |

### The Sb-on-Li antisite (+2/+1)

Among the native defects, the two relaxed states gave these values.

| State | E_defect − E_perfect (eV) | Far atoms' constant (V) | E_corr (eV) | E_f against the pure elements, at E_F = 0 (eV) |
|---|---|---|---|---|
| Sb-on-Li antisite at +2 | −30.772 | −0.168 | 0.969 | −1.20 |
| Sb-on-Li antisite at +1 | −25.225 | −0.178 | 0.336 | 1.02 |

At charge +2, with the atoms of charge +1, VASP ended with these iterations and levels, in eV.

```
       N       E                     dE             d eps       ncg     rms          rms(c)
DAV:   1    -0.132613601904E+04   -0.13261E+04   -0.18157E+01   608   0.984E+00    0.448E+00
DAV:   2    -0.132587426600E+04    0.26175E+00   -0.16403E+00   608   0.353E+00    0.214E+00
DAV:   3    -0.132584972165E+04    0.24544E-01   -0.35974E-01   648   0.108E+00    0.108E+00
DAV:   4    -0.132585014093E+04   -0.41929E-03   -0.29213E-02   624   0.480E-01    0.519E-01
DAV:   5    -0.132585016473E+04   -0.23799E-04   -0.98243E-03   616   0.256E-01    0.228E-01
DAV:   6    -0.132585019531E+04   -0.30579E-04   -0.17642E-03   600   0.138E-01
   1 F= -.13258502E+04 E0= -.13258502E+04  d E =-.218217E-13

  free  energy   TOTEN  =     -1325.85019531 eV
  energy  without entropy=    -1325.85019531  energy(sigma->0) =    -1325.85019531

 k-point     1 :       0.2300   -0.2300    0.3330
  band No.  band energies     occupation
    274       3.2327      2.00000
    275       3.3298      2.00000
    276       3.5213      2.00000
    277       3.5853      2.00000
    278       3.6679      2.00000
    279       3.8678      2.00000
    280       4.8634      0.00000
    281       5.7352      0.00000
    282       6.0134      0.00000
    283       6.1832      0.00000
    284       6.7011      0.00000
    285       6.9851      0.00000
```

This single point took 2 min of wall time on 16 CPU cores. Its potentials at the atoms were these, and are compared with those of the old charge's relaxed cell. Its atoms are Li 1 to 3, O 4 to 57, Rb 58 to 63, Ag 64 to 67, Sb 68 to 86 and Tl 87 to 90.

```
       1 -25.5558       2 -25.5425       3 -25.5286       4 -74.3946       5 -74.0350
       6 -73.8205       7 -74.1488       8 -74.1042       9 -73.7027      10 -74.0965
      11 -74.2490      12 -73.8995      13 -74.0922      14 -74.4759      15 -74.0445
      16 -74.5683      17 -74.3714      18 -73.5751      19 -74.4443      20 -74.2963
      21 -73.8057      22 -74.4233      23 -74.7188      24 -74.0831      25 -75.7681
      26 -74.3420      27 -74.0572      28 -74.4991      29 -74.5200      30 -73.9092
      31 -74.3545      32 -74.3302      33 -73.4696      34 -74.5968      35 -74.7656
      36 -75.7498      37 -75.7959      38 -75.0051      39 -75.8393      40 -74.5827
      41 -73.9695      42 -73.8178      43 -74.2771      44 -74.1240      45 -73.5714
      46 -74.2384      47 -73.9578      48 -74.0356      49 -73.9363      50 -74.1899
      51 -74.1371      52 -74.1481      53 -74.9688      54 -74.1654      55 -74.0955
      56 -74.3268      57 -73.7104      58 -11.4609      59 -11.6224      60 -11.5808
      61 -11.5766      62 -11.2065      63 -11.5963      64 -77.6773      65 -77.7756
      66 -78.3168      67 -77.4961      68 -94.0954      69 -94.1354      70 -94.2214
      71 -94.5732      72 -94.3722      73 -94.4149      74 -94.9609      75 -94.3091
      76 -94.3822      77 -95.6274      78 -94.3799      79 -94.9418      80 -94.9655
      81 -94.2757      82 -94.1639      83 -94.1145      84 -94.2279      85 -94.9700
      86 -94.3260      87 -89.5752      88 -89.5204      89 -89.4655      90 -90.4734
```

Here p = −0.665, and C = 0.048 V with a scatter of 0.095 V, so the correction is 0.336 − 0.4730 × (0.335)² + 0.4730 × (1.335)² − (1.335)(0.048) − (+1)(−0.178) = +1.239 eV. Charge +2 then relaxes by (−1325.8502 + (1.239)) − (−1326.3712 + (0.969)) = 0.79 eV.

At charge +1, with the atoms of charge +2, VASP ended with these iterations and levels, in eV.

```
       N       E                     dE             d eps       ncg     rms          rms(c)
...
DAV:  10    -0.132059093050E+04    0.28750E-02   -0.11938E+00  1256   0.250E+00    0.200E+00
DAV:  11    -0.132061504716E+04   -0.24117E-01   -0.24253E-01  1488   0.115E+00    0.766E-01
DAV:  12    -0.132062208438E+04   -0.70372E-02   -0.50126E-02  1264   0.525E-01    0.402E-01
DAV:  13    -0.132062343342E+04   -0.13490E-02   -0.79070E-03  1296   0.282E-01    0.194E-01
DAV:  14    -0.132062380437E+04   -0.37095E-03   -0.34400E-03  1408   0.164E-01    0.708E-02
DAV:  15    -0.132062381412E+04   -0.97466E-05   -0.50393E-04   704   0.722E-02
   1 F= -.13206238E+04 E0= -.13206238E+04  d E =-.713572E-08  mag=     1.0000

  free  energy   TOTEN  =     -1320.62381412 eV
  energy  without entropy=    -1320.62381411  energy(sigma->0) =    -1320.62381412

 spin component 1
 k-point     1 :       0.2300   -0.2300    0.3330
  band No.  band energies     occupation
    275       3.3794      1.00000
    276       3.4185      1.00000
    277       3.4790      1.00000
    278       3.7283      1.00000
    279       3.8023      1.00000
    280       5.7732      1.00000
    281       5.9243      0.00000
    282       6.1601      0.00000
    283       6.2881      0.00000
    284       6.7366      0.00000
    285       6.9060      0.00000
    286       7.2431      0.00000
 spin component 2
 k-point     1 :       0.2300   -0.2300    0.3330
  band No.  band energies     occupation
    274       3.3798      1.00000
    275       3.3939      1.00000
    276       3.4304      1.00000
    277       3.4987      1.00000
    278       3.7441      1.00000
    279       3.8149      1.00000
    280       5.8594      0.00000
    281       5.9658      0.00000
    282       6.2137      0.00000
    283       6.3682      0.00000
    284       6.7827      0.00000
    285       6.9220      0.00000
```

This single point took 3 min of wall time on 16 CPU cores. Its potentials at the atoms were these, and are compared with those of the old charge's relaxed cell. Its atoms are Li 1 to 3, O 4 to 57, Rb 58 to 63, Ag 64 to 67, Sb 68 to 86 and Tl 87 to 90.

```
       1 -25.8701       2 -25.3271       3 -25.7901       4 -74.3477       5 -74.1449
       6 -73.6466       7 -74.2612       8 -74.2759       9 -73.9657      10 -74.2726
      11 -74.4223      12 -74.1634      13 -74.2899      14 -74.3113      15 -73.8975
      16 -74.4233      17 -74.2071      18 -73.6153      19 -74.3793      20 -74.0925
      21 -73.8458      22 -74.2054      23 -74.3925      24 -74.1420      25 -75.3139
      26 -74.4513      27 -74.0310      28 -74.3198      29 -74.5257      30 -73.8708
      31 -74.4376      32 -74.2235      33 -73.7292      34 -74.4291      35 -74.4417
      36 -75.2933      37 -75.3347      38 -74.7077      39 -75.3777      40 -74.3278
      41 -74.1584      42 -74.0369      43 -74.5184      44 -74.3464      45 -73.6698
      46 -74.4383      47 -74.1441      48 -74.0738      49 -74.1061      50 -74.3586
      51 -74.1421      52 -74.3149      53 -74.7177      54 -74.2766      55 -74.2402
      56 -74.3193      57 -73.8579      58 -11.5395      59 -11.5672      60 -11.6904
      61 -11.6787      62 -11.4562      63 -11.6875      64 -77.8940      65 -77.5521
      66 -77.7794      67 -77.6162      68 -94.2104      69 -94.2781      70 -94.3790
      71 -94.4186      72 -94.2757      73 -94.2337      74 -94.5829      75 -94.4268
      76 -94.3778      77 -94.6240      78 -94.2745      79 -94.5763      80 -94.6103
      81 -94.4800      82 -94.3662      83 -94.2710      84 -94.3526      85 -94.7071
      86 -94.3815      87 -89.6535      88 -89.8125      89 -89.5598      90 -89.8494
```

Here p = −1.330, and C = −0.142 V with a scatter of 0.052 V, so the correction is 0.969 − 0.4730 × (0.670)² + 0.4730 × (−0.330)² − (−0.330)(−0.142) − (−1)(−0.168) = +0.594 eV. Charge +1 then relaxes by (−1320.6238 + (0.594)) − (−1320.8240 + (0.336)) = 0.46 eV. At these atoms the electron is spread widely enough to count as a band's, so the defect's own relaxation energy may be larger than this.

The level is the difference of the two formation energies, 1.02 − (−1.20) = 2.22 eV above the valence band. A carrier spread out at the other charge's atoms, so the marked energies may be only bounds, with no band shape.

| The carrier comes from or goes to the | Zero-phonon line (eV) | Absorption (eV) | Emission (eV) | Width at 300 K (eV) |
|---|---|---|---|---|
| conduction band | 2.68 − 2.22 = 0.46 | 0.46 + 0.79 = 1.25 ± 0.15 | 0.46 − 0.46 = 0.00 ± 0.09 or less (so no light) |  |
| valence band | 2.22 | 2.22 + 0.46 = 2.68 ± 0.09 or more | 2.22 − 0.79 = 1.43 ± 0.15 |  |

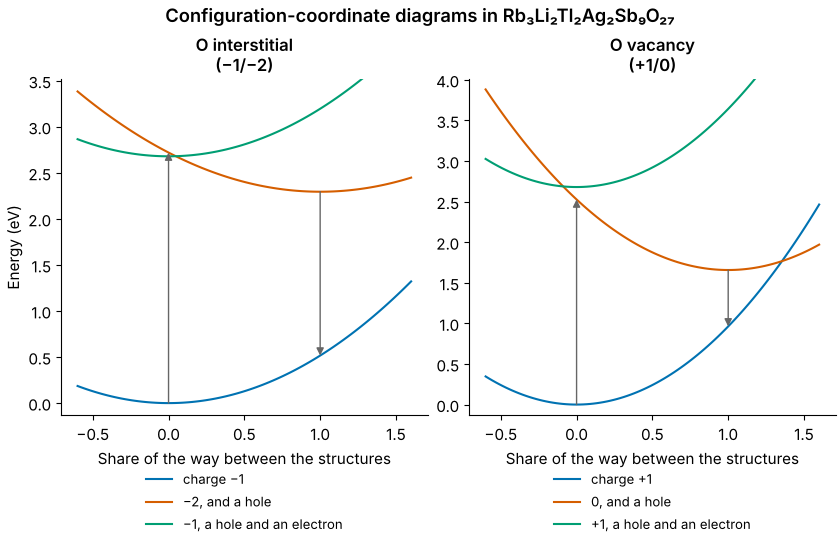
For two transitions that have a band shape, each charge state's energy along the straight line between the two relaxed structures, drawn as a parabola through its two calculated points. The arrow up is absorption of an electron from the valence band into the defect, and any arrow down is emission as a hole is caught. The green curve is the blue one raised by the gap.

### Limits

Only two points fix each parabola, so a large change of structure is described roughly. No transition's strength was calculated, nor the rate at which it would pass without light, so these are where bands would lie and not how bright they would be. An absorption above the gap would be hidden by the crystal's own. The error bars leave out the cell's size and the functional.
